# Simulated properties of FrMnCl3, polymorph S20

The nominal charges in FrMnCl3 are Fr +1, Mn +2 and Cl -1. A structure search gave the polymorphs and their orderings their names. PET-MAD and PET-OMat are open learned potentials, and are named wherever they're used. Our DFT code, like VASP, is a plane-wave DFT code. r²SCAN+EpsX is a hybrid whose share of exact exchange is set by the crystal's calculated ε∞. These logs supplement a report on the compound, whose other calculations supply the inputs that aren't derived here.

S20, an ordered state, as partly relaxed in r²SCAN+rVV10 with no U, in fractional coordinates:
P1; a 7.230, b 8.307, c 9.384, α 111.4, β 112.5, γ 90.1
Fr 0.620 0.204 0.247
Fr 0.366 0.532 0.737
Fr 0.871 0.955 0.743
Mn 0.122 0.435 0.230
Mn 0.172 0.863 0.349
Mn 0.972 0.574 0.953
Cl 0.221 0.360 0.993
Cl 0.433 0.648 0.402
Cl 0.834 0.495 0.667
Cl 0.977 0.651 0.401
Cl 0.317 0.054 0.632
Cl 0.773 0.360 0.991
Cl 0.814 0.811 0.092
Cl 0.164 0.205 0.317
Cl 0.268 0.811 0.096
Fr has 9 or 10 Cl at 3.48–4.03 Å; Mn has 5 Cl at 2.30–2.68 Å.
By those neighbours, the Fr polyhedra share corners, edges and faces with one another and form a three-dimensional network; the Mn polyhedra share edges with one another and form isolated groups. All the bonds between cations and anions together form a three-dimensional network.

A calculation below may use another cell or other axes, or relax the structure again.

## Magnetism of FrMnCl3, polymorph S20

These runs look for the magnetic ground state. They fix a Hubbard U, try several fillings of the open shells, and go on to compare spin orders where there are any to compare.

Starting structure, polymorph S20, from a relaxation in r²SCAN+rVV10 that didn't meet its tolerances
atoms  volume (Å³ an atom)
15     31.870

Our DFT code, linear response in r²SCAN+U, polymorph S20, in a first state, with U in = Mn 4.0 eV, cell repeated 1×1×1
Crystal: 15 atoms, lattice volume = 478.054 Å³
Mn (atom 9 and its equivalents): n₀ = 5.2357, χ₀ = -0.0594 eV⁻¹, χ = -0.0500 eV⁻¹, U = 3.154 eV
Mn (atom 10 and its equivalents): n₀ = 5.1907, χ₀ = -0.0501 eV⁻¹, χ = -0.0440 eV⁻¹, U = 2.734 eV
Mn (atom 11 and its equivalents): n₀ = 5.2287, χ₀ = -0.0579 eV⁻¹, χ = -0.0491 eV⁻¹, U = 3.088 eV

Our DFT code, linear response in r²SCAN+U, polymorph S20, in the lowest state of the search below, with U in = Mn 2.99 eV, cell repeated 1×1×1
Crystal: 15 atoms, lattice volume = 478.054 Å³
Mn (atom 9 and its equivalents): n₀ = 5.2580, χ₀ = -0.0679 eV⁻¹, χ = -0.0556 eV⁻¹, U = 3.261 eV
Mn (atom 10 and its equivalents): n₀ = 5.2107, χ₀ = -0.0578 eV⁻¹, χ = -0.0496 eV⁻¹, U = 2.874 eV
Mn (atom 11 and its equivalents): n₀ = 5.2507, χ₀ = -0.0663 eV⁻¹, χ = -0.0547 eV⁻¹, U = 3.198 eV

U by element, polymorph S20. The U used comes from the state before the last search, as the mean over that element's sites, and the last column is how far it moves when recalculated in that search's lowest state
element  U used (eV)  from             change (eV)
Mn       2.99         linear response  0.12

Occupation-matrix control in r²SCAN+U, polymorph S20, Mn with 5 electrons: 5 of 5 starts converged (the shell has 1 high-spin filling), and the lowest 5 are listed
start                        above lowest (eV an ion)  gap (eV)  moments (μB)
↑ z2 xz yz x2-y2 xy, ↓ none  0.0000                    3.72      Mn |m| 4.32 to 4.39
↑ xz yz x2-y2 xy, ↓ xy       0.8850                    1.11      Mn |m| 2.69 to 4.38
↑ z2 xz yz xy, ↓ xy          1.9666                    2.32      Mn |m| 2.59 to 2.72
↑ xz yz xy, ↓ yz xy          2.4305                    3.18      Mn |m| 0.83 to 0.93
↑ xz yz xy, ↓ xz xy          2.4311                    3.17      Mn |m| 0.83 to 0.93

Our DFT code, U-ramping in r²SCAN+U, polymorph S20 (some columns)
ramp step   1: up U = 0.0000 eV  F+E_penalty+E_count = -65663.81073581 eV  (n_scf = 20, accepted)
ramp step   2: up U = 0.2500 eV  F+E_penalty+E_count = -65663.68289957 eV  (n_scf = 11, accepted)
ramp step   3: up U = 0.5000 eV  F+E_penalty+E_count = -65663.55784467 eV  (n_scf = 11, accepted)
ramp step   4: up U = 1.0000 eV  F+E_penalty+E_count = -65663.31583787 eV  (n_scf = 12, accepted)
ramp step   5: up U = 1.5000 eV  F+E_penalty+E_count = -65663.08424397 eV  (n_scf = 12, accepted)
ramp step   6: up U = 2.2500 eV  F+E_penalty+E_count = -65662.75538438 eV  (n_scf = 12, accepted)
ramp step   7: up U = 2.9900 eV  F+E_penalty+E_count = -65662.45142775 eV  (n_scf = 12, accepted)

The routes to the ground state at that U, polymorph S20. Each is named for its start, which the run is free to leave. The fillings tried have the nominal charge's count of electrons, or one within an electron of it. Where none of them beat the state that the search began with, an element's lowest filling is that state's
route                          E (eV)        gap (eV)  moments (μB)
lowest of all                  -65662.5489   3.948     Mn -4.30,+4.38,+4.31
each element's lowest filling  -65662.45143  3.717     Mn +4.32,+4.39,+4.32
Our code's search              -65662.5489   3.948     Mn -4.30,+4.38,+4.31
U-ramping                      -65662.45143  3.717     Mn +4.32,+4.39,+4.32

The state that goes on, after relaxation of the cell and atoms in r²SCAN+U+D4, polymorph S20
state      atoms  volume (Å³ an atom)  space group  E (eV)        gap (eV)  moments (μB)
filling 1  15     34.535               P1           -65664.39051  4.369     Mn +4.44,+4.39,+4.35

The primitive cell to which the supercells and wavevectors below refer, and its spins, polymorph S20
a =   8.4854  -0.3667  -0.6024  (Å; length 8.515)
b =  -0.4160   7.3570   0.0149  (Å; length 7.369)
c =   3.3700   2.9394   8.0730  (Å; length 9.229)
element  fractional position   moment (μB)
Mn       0.8629 0.6069 0.2275  +4.44
Mn       0.7560 0.1005 0.3876  +4.39
Mn       0.1067 0.3744 0.9571  +4.35

Collinear spin orders in r²SCAN+U, polymorph S20: the lowest 14 of 32, each against parallel spins in its own supercell (rows of the matrix on the primitive cell)
supercell    spins   above parallel (meV a primitive cell)  gap (eV)
110/020/001  uuuddd  -23.218                                4.62
100/020/001  uudddu  -23.217                                4.63
101/011/002  uudddu  -23.160                                4.63
100/011/002  uuuddd  -23.136                                4.61
100/010/001  udu     -20.588                                4.50
200/010/001  uddduu  -20.561                                4.59
101/010/002  ududud  -20.527                                4.59
100/010/002  uddduu  -20.523                                4.58
101/010/002  uddduu  -19.169                                4.63
100/010/002  ududud  -19.143                                4.61
200/010/001  ududud  -19.063                                4.61
100/010/001  udd     -19.058                                4.58
200/010/001  uuuudd  -18.729                                4.50
200/010/001  uuuddd  -16.903                                4.59

The order that is called the lowest from here on, polymorph S20
uudddu in 100/020/001
It lies 0.001 meV a primitive cell above uuuddd in 110/020/001, and is taken because a near-tie goes to the earlier supercell in a fixed list, and to parallel spins.

Heisenberg fit, E = −Σ J s·s′ over pairs of unit spins within 8.0 Å, polymorph S20: 32 orders, rms energy 16.259 meV, rms miss of an order that is left out 0.047 meV
pair   distance (Å)  pairs a cell  J (meV)  error (meV)
Mn–Mn  3.49–3.49     1             -2.548   0.007
Mn–Mn  3.71–3.71     1             -3.839   0.007
Mn–Mn  3.99–3.99     1             -4.500   0.007
Mn–Mn  4.40–4.40     1             -3.141   0.007
Mn–Mn  5.36–5.36     1             0.011    0.007
Mn–Mn  6.88–6.88     1             -0.003   0.007
Mn–Mn  7.35–7.37     4             -0.022   0.002
Mn–Mn  7.38–7.38     1             -0.014   0.007
Mn–Mn  7.40–7.40     1             -0.040   0.007
Mn–Mn  7.46–7.46     1             -0.001   0.007
Mn–Mn  7.76–7.78     2             0.001    0.005
Mn–Mn  7.78–7.78     1             -0.012   0.007
Mn–Mn  7.87–7.87     1             0.007    0.007
Mn–Mn  7.90–7.90     1             -0.048   0.007

Our DFT code, HSE06, polymorph S20, the lowest order, run in supercell 100/020/001
Crystal: 30 atoms, lattice volume = 1036.038 Å³
Magnetization: 0.0000 μB (165.0000 up, 165.0000 down)
Absolute magnetization: 29.8089 μB (∫|ρ↑−ρ↓|, with the PAW one-centre terms)
E sigma→0 (E₀):  -131184.453901 eV

Our DFT code, HSE06, polymorph S20, a rival (udu in 100/010/001), run in supercell 100/020/001
Crystal: 30 atoms, lattice volume = 1036.038 Å³
Magnetization: 10.0000 μB (170.0000 up, 160.0000 down)
Absolute magnetization: 29.7640 μB (∫|ρ↑−ρ↓|, with the PAW one-centre terms)
E sigma→0 (E₀):  -131184.447143 eV

That rival above the lowest order, polymorph S20. It is the closest among the orders that fit one supercell with the lowest, kept their moments before the hybrid and differ from it in the fitted pairs' alignments. The hybrid's difference is rounded to a hundredth of a meV
functional  meV a primitive cell
r²SCAN+U    2.629
HSE06       3.380
other orders that lie below that rival in r²SCAN+U and weren't run in HSE06: 3, the nearest within 0.001 meV of the lowest

The lowest order after its own relaxation in r²SCAN+U+D4, polymorph S20. A supercell has its own k-mesh, so this energy doesn't compare with the primitive cell's
state         atoms  volume (Å³ an atom)  space group  E (eV)         gap (eV)  moments (μB)
lowest order  30     34.54                P1           -131328.82929  4.624     Mn +4.44,+4.38,-4.34,-4.44,-4.38,+4.34



Our DFT code, the lowest of the runs with spin–orbit coupling, polymorph S20. Fully relativistic potentials give this energy a zero of its own
Magnetization: |M| = 0.0000 μB,  M = (+0.0000, +0.0000, -0.0000) μB
E sigma→0 (E₀):  -130802.954350 eV
--- Hubbard shell moments (per corrected site; Tr N in electrons; μ in μ_B) ---
  shell 0 (Mn): Tr N=5.2123  μ_S=(+3.5731, -3.1137, -0.3876)  μ_L=(+0.0018, -0.0019, -0.0004)  μ=(+3.5749, -3.1156, -0.3880)
  shell 1 (Mn): Tr N=5.2225  μ_S=(+3.5604, -3.1026, -0.3862)  μ_L=(+0.0021, -0.0019, -0.0000)  μ=(+3.5625, -3.1045, -0.3862)
  shell 2 (Mn): Tr N=5.2349  μ_S=(-3.5473, +3.0912, +0.3848)  μ_L=(-0.0015, +0.0012, +0.0004)  μ=(-3.5488, +3.0925, +0.3852)
  shell 3 (Mn): Tr N=5.2123  μ_S=(-3.5731, +3.1137, +0.3876)  μ_L=(-0.0018, +0.0019, +0.0004)  μ=(-3.5749, +3.1156, +0.3880)
  shell 4 (Mn): Tr N=5.2225  μ_S=(-3.5604, +3.1026, +0.3862)  μ_L=(-0.0021, +0.0019, +0.0000)  μ=(-3.5625, +3.1045, +0.3862)
  (the other shells' lines are left out)

Our DFT code, high-frequency dielectric tensor by linear response in HSE06, polymorph S20, and the hybrid's share of exact exchange
  2.505   -0.030   -0.013
 -0.030    2.552   -0.026
 -0.013   -0.026    2.549
3 / trace = 3 / 7.606 = 0.394
Our DFT code warned that the k-mesh looks too coarse for this response.

On the structure relaxed in r2SCAN+EpsX+D4, polymorph S20 (30 atoms, P1, 33.927 Å³ an atom). The gaps are between the points of a coarse k-mesh, and so are upper limits
method and order                E (eV)         gap (eV)  net moment (μB)  moments (μB)
r2SCAN+EpsX+D4, lowest order    -131295.90173  7.386     0.0              Mn +4.48,+4.43,-4.39,-4.48,-4.43,+4.39
r2SCAN+EpsX+D4, parallel spins  -131295.85107  7.178     30.0             Mn +4.49,+4.43,+4.40,+4.49,+4.43,+4.40
HSE06+D4, lowest order          -131190.48315  5.037     0.0              Mn +4.40,+4.34,-4.30,-4.40,-4.34,+4.30

The lowest order's own cell after that relaxation, and its moments over 0.3 μB, polymorph S20
a =  -8.4728   0.3562   0.6153  (Å; length 8.503)
b =  -3.3510  -2.9241  -8.0068  (Å; length 9.159)
c =   0.8171 -14.5886  -0.0430  (Å; length 14.612)
element  fractional position   moment (μB)
Mn       0.1361 0.7726 0.1965  +4.48
Mn       0.2445 0.6118 0.4503  +4.43
Mn       0.8935 0.0427 0.3124  -4.39
Mn       0.1361 0.7726 0.6965  -4.48
Mn       0.2445 0.6118 0.9504  -4.43
Mn       0.8935 0.0427 0.8124  +4.39

### Limits

An order is the lowest only among the collinear ones that were tried, and on the one state of the open shells that they started from. Any temperature is for classical spins with fitted couplings. For an open f shell that isn't half filled, those leave out the shell's large anisotropy, and the temperature is no prediction.

## Powder patterns and thermal motion of polymorph S20

DFT here is VASP in r²SCAN+rVV10.

The potential here is PET-MAD (pet-mad-s v1.6.0), an open one that learned r²SCAN and covers these elements. It has no spin–orbit coupling, and no bar covers that. Fr is given a mass of 223.02, and the heat and damage of radioactive decay are left out.

A powder pattern is how a laboratory would recognise the phase. The lines' places follow from the cell by Bragg's law, λ = 2d sin θ, and their strengths from the structure factor F = Σ f·exp(−2π² g·U·g)·exp(2πi g·r), summed over the atoms. Here g is the reciprocal vector of length 1/d, r an atom's place, U its tensor of mean square displacements, and f its scattering strength. For X-rays f starts at the atomic number and falls with sin θ/λ, and for neutrons it's a fixed length, which doesn't grow with the atomic number. Both come from standard tables for neutral, natural atoms. The wavelength is set to λ = 1.5406 Å (copper Kα₁) throughout.

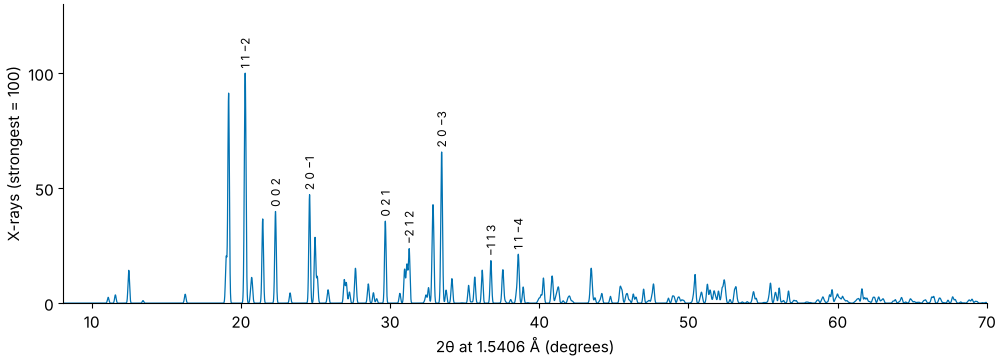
The calculated powder pattern of S20, for X-rays. Lines are given a full width of 0.12°, and some strong peaks are labelled, in the conventional cell of S20, by the reflection that adds the most at their top.

### Polymorph S20

DFT's static cell, in P1, has a = 7.230, b = 8.307 and c = 9.384 Å, with α = 111.4°, β = 112.5° and γ = 90.1°. No thermal expansion could be calculated for it, so that cell is used, and a warm sample's lines would shift.

#### Thermal motion

An atom of mass m has U = Σ E·e·e*/(m·ω²), averaged over the mesh's wave vectors and summed over the branches, where E is a mode's energy with its zero-point part and e the atom's part of its eigenvector. These come from PET-MAD's harmonic phonons, on a mesh of 12×10×10. A finite mesh misses a little of the longest waves' motion. At 300 K the distinct sites have the following, in Å², with B = 8π²U for the mean.

| Element and Wyckoff letter | x | y | z | Least U | Middle | Greatest | Mean U | B |
| --- | --- | --- | --- | --- | --- | --- | --- | --- |
| Cl a | 0.2208 | 0.3605 | 0.9933 | 0.0162 | 0.0215 | 0.0320 | 0.0233 | 1.84 |
| Cl a | 0.4328 | 0.6476 | 0.4023 | 0.0169 | 0.0272 | 0.0418 | 0.0286 | 2.26 |
| Cl a | 0.8338 | 0.4954 | 0.6667 | 0.0168 | 0.0268 | 0.0568 | 0.0335 | 2.64 |
| Cl a | 0.9768 | 0.6513 | 0.4012 | 0.0159 | 0.0250 | 0.0366 | 0.0258 | 2.04 |
| Cl a | 0.3168 | 0.0543 | 0.6320 | 0.0171 | 0.0480 | 0.1151 | 0.0600 | 4.74 |
| Cl a | 0.7727 | 0.3604 | 0.9912 | 0.0169 | 0.0221 | 0.0305 | 0.0232 | 1.83 |
| Cl a | 0.8142 | 0.8109 | 0.0916 | 0.0175 | 0.0342 | 0.0450 | 0.0322 | 2.54 |
| Cl a | 0.1642 | 0.2053 | 0.3171 | 0.0160 | 0.0268 | 0.0296 | 0.0241 | 1.90 |
| Cl a | 0.2684 | 0.8105 | 0.0956 | 0.0164 | 0.0356 | 0.0458 | 0.0326 | 2.57 |
| Mn a | 0.1219 | 0.4351 | 0.2301 | 0.0149 | 0.0160 | 0.0166 | 0.0159 | 1.25 |
| Mn a | 0.1722 | 0.8626 | 0.3494 | 0.0151 | 0.0206 | 0.0256 | 0.0204 | 1.61 |
| Mn a | 0.9723 | 0.5740 | 0.9531 | 0.0150 | 0.0182 | 0.0211 | 0.0181 | 1.43 |
| Fr a | 0.6204 | 0.2042 | 0.2466 | 0.0226 | 0.0279 | 0.0442 | 0.0316 | 2.49 |
| Fr a | 0.3662 | 0.5317 | 0.7369 | 0.0187 | 0.0218 | 0.0444 | 0.0283 | 2.24 |
| Fr a | 0.8715 | 0.9549 | 0.7428 | 0.0219 | 0.0420 | 0.1471 | 0.0703 | 5.55 |

| T (K) | Mean U of Cl | Mean U of Mn | Mean U of Fr |
| --- | --- | --- | --- |
| 0 | 0.0042 | 0.0022 | 0.0024 |
| 100 | 0.0114 | 0.0066 | 0.0146 |
| 200 | 0.0213 | 0.0123 | 0.0290 |
| 300 | 0.0315 | 0.0181 | 0.0434 |
| 400 | 0.0418 | 0.0240 | 0.0578 |
| 600 | 0.0624 | 0.0359 | 0.0867 |
| 900 | 0.0935 | 0.0537 | 0.1300 |

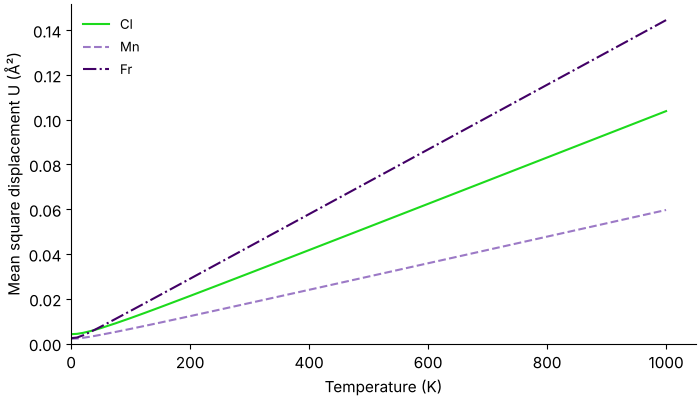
The harmonic mean square displacement along one direction in S20, averaged over directions and over each element's atoms. What remains at 0 K is zero-point motion.

#### The strongest X-ray line, worked through

For 1 1 −2, d = 4.3689 Å, so 2θ = 20.31° and sin θ/λ = 0.1144 per Å. Each element's sum is over its atoms in the calculated cell of 15, and holds their phases and thermal factors.

| Element | f (electrons) | Sum, real part | Imaginary part |
| --- | --- | --- | --- |
| Cl | 14.78 | 1.516 | −0.372 |
| Mn | 22.07 | −0.321 | 0.643 |
| Fr | 80.45 | −1.854 | 2.088 |

Adding f times each sum gives |F| = 221.7 electrons. The line's strength is |F|² times the number of equivalent reflections, 2, times the Lorentz and polarisation factor (1 + cos²2θ)/(sin²θ·cos θ) = 61.4.

#### Lines

From 2θ = 3.1° to 70°, 250 distinct reflections reach 1% of the strongest for X-rays. These are the 150 strongest. Reflections that overlap are listed apart.

| h k l | d (Å) | 2θ (°) | Equivalents | X-ray F (electrons) | X-ray strength (strongest = 100) |
| --- | --- | --- | --- | --- | --- |
| 0 0 1 | 7.9592 | 11.11 | 2 | 25.2 | 4.4 |
| 0 1 0 | 7.6293 | 11.59 | 2 | 31.3 | 6.3 |
| 0 1 −1 | 7.0828 | 12.49 | 2 | 67.3 | 24.9 |
| 1 −1 0 | 5.4492 | 16.25 | 2 | 31.0 | 3.1 |
| 1 1 −1 | 5.4391 | 16.28 | 2 | 35.2 | 4.0 |
| 0 1 1 | 4.6626 | 19.02 | 2 | 121.8 | 34.6 |
| −1 1 1 | 4.6245 | 19.18 | 2 | 184.7 | 78.2 |
| 1 1 0 | 4.6232 | 19.18 | 2 | 188.2 | 81.2 |
| 1 −1 1 | 4.3783 | 20.27 | 2 | 211.3 | 91.3 |
| 1 1 −2 | 4.3689 | 20.31 | 2 | 221.7 | 100.0 |
| 0 1 −2 | 4.2931 | 20.67 | 2 | 69.8 | 9.6 |
| 1 0 1 | 4.2806 | 20.73 | 2 | 64.7 | 8.2 |
| 1 0 −2 | 4.2749 | 20.76 | 2 | 62.2 | 7.5 |
| 0 2 −1 | 4.1365 | 21.46 | 2 | 187.6 | 63.9 |
| 0 0 2 | 3.9796 | 22.32 | 2 | 203.9 | 69.6 |
| 0 2 0 | 3.8146 | 23.30 | 2 | 71.1 | 7.7 |
| 2 0 −1 | 3.6151 | 24.61 | 2 | 245.6 | 82.3 |
| 1 −2 0 | 3.5654 | 24.95 | 2 | 140.5 | 26.2 |
| 1 2 −1 | 3.5609 | 24.99 | 2 | 140.8 | 26.2 |
| 0 2 −2 | 3.5414 | 25.13 | 2 | 122.5 | 19.6 |
| 1 −2 1 | 3.4478 | 25.82 | 2 | 64.6 | 5.2 |
| 1 2 −2 | 3.4417 | 25.87 | 2 | 70.4 | 6.1 |
| 1 1 1 | 3.3088 | 26.92 | 2 | 86.4 | 8.4 |
| −1 1 2 | 3.3075 | 26.94 | 2 | 89.7 | 9.1 |
| 2 0 0 | 3.2932 | 27.05 | 2 | 81.7 | 7.5 |
| 2 0 −2 | 3.2897 | 27.08 | 2 | 86.8 | 8.4 |
| −2 1 1 | 3.2682 | 27.26 | 2 | 60.7 | 4.1 |
| 2 1 −1 | 3.2656 | 27.29 | 2 | 64.7 | 4.6 |
| 2 −1 0 | 3.2228 | 27.66 | 2 | 120.5 | 15.5 |
| 2 1 −2 | 3.2170 | 27.71 | 2 | 116.9 | 14.5 |
| 1 −1 2 | 3.1276 | 28.52 | 2 | 84.9 | 7.2 |
| 1 1 −3 | 3.1227 | 28.56 | 2 | 94.5 | 8.9 |
| −1 2 1 | 3.0893 | 28.88 | 2 | 63.2 | 3.9 |
| 1 2 0 | 3.0878 | 28.89 | 2 | 65.0 | 4.1 |
| 0 1 2 | 3.0659 | 29.10 | 2 | 59.3 | 3.4 |
| 0 2 1 | 3.0073 | 29.68 | 2 | 260.6 | 62.3 |
| 1 0 2 | 2.9152 | 30.64 | 2 | 69.6 | 4.2 |
| 1 0 −3 | 2.9122 | 30.68 | 2 | 65.5 | 3.7 |
| 0 1 −3 | 2.8849 | 30.97 | 2 | 173.5 | 25.2 |
| 1 −2 2 | 2.8730 | 31.10 | 2 | 140.4 | 16.3 |
| 1 2 −3 | 2.8683 | 31.16 | 2 | 143.0 | 16.9 |
| 2 1 0 | 2.8572 | 31.28 | 2 | 151.0 | 18.7 |
| −2 1 2 | 2.8567 | 31.29 | 2 | 163.6 | 21.9 |
| 0 3 −1 | 2.7596 | 32.42 | 2 | 85.2 | 5.5 |
| 0 2 −3 | 2.7462 | 32.58 | 2 | 125.0 | 11.7 |
| 2 −2 0 | 2.7246 | 32.85 | 2 | 244.6 | 44.1 |
| 2 2 −2 | 2.7195 | 32.91 | 2 | 250.9 | 46.2 |
| 2 0 1 | 2.6777 | 33.44 | 2 | 255.6 | 46.4 |
| 0 3 −2 | 2.6767 | 33.45 | 2 | 208.9 | 30.9 |
| 2 0 −3 | 2.6740 | 33.48 | 2 | 260.5 | 48.0 |
| 0 0 3 | 2.6531 | 33.76 | 2 | 119.3 | 9.9 |
| −2 2 1 | 2.6254 | 34.12 | 2 | 113.7 | 8.8 |
| 2 2 −1 | 2.6226 | 34.16 | 2 | 128.0 | 11.1 |
| 0 3 0 | 2.5431 | 35.26 | 2 | 146.1 | 13.5 |
| 1 −3 0 | 2.5157 | 35.66 | 2 | 128.1 | 10.1 |
| 1 3 −1 | 2.5135 | 35.69 | 2 | 132.0 | 10.7 |
| −1 2 2 | 2.4810 | 36.18 | 2 | 144.7 | 12.5 |
| 1 2 1 | 2.4809 | 36.18 | 2 | 144.9 | 12.5 |
| 1 1 2 | 2.4436 | 36.75 | 2 | 167.1 | 16.1 |
| −1 1 3 | 2.4424 | 36.77 | 2 | 170.1 | 16.7 |
| 1 −3 2 | 2.3943 | 37.53 | 2 | 160.0 | 14.1 |
| 1 3 −3 | 2.3911 | 37.59 | 2 | 164.9 | 14.9 |
| 0 3 −3 | 2.3609 | 38.08 | 2 | 71.7 | 2.7 |
| 2 1 1 | 2.3390 | 38.46 | 2 | 80.2 | 3.4 |
| −2 1 3 | 2.3375 | 38.48 | 2 | 87.7 | 4.0 |
| 1 −1 3 | 2.3321 | 38.57 | 2 | 189.7 | 18.7 |
| 1 1 −4 | 2.3295 | 38.62 | 2 | 197.9 | 20.3 |
| −2 2 2 | 2.3123 | 38.92 | 2 | 106.1 | 5.7 |
| 2 2 0 | 2.3116 | 38.93 | 2 | 106.2 | 5.7 |
| 0 1 3 | 2.2454 | 40.13 | 2 | 113.0 | 6.1 |
| −3 1 2 | 2.2374 | 40.28 | 2 | 139.0 | 9.1 |
| 3 1 −1 | 2.2369 | 40.29 | 2 | 145.4 | 10.0 |
| 3 −1 0 | 2.2087 | 40.82 | 2 | 158.1 | 11.4 |
| 3 1 −3 | 2.2051 | 40.89 | 2 | 178.0 | 14.4 |
| 2 −2 2 | 2.1891 | 41.20 | 2 | 120.0 | 6.4 |
| 2 2 −4 | 2.1845 | 41.30 | 2 | 140.3 | 8.8 |
| 2 −3 1 | 2.1533 | 41.92 | 2 | 86.3 | 3.2 |
| 2 3 −3 | 2.1491 | 42.01 | 2 | 86.5 | 3.2 |
| −2 3 1 | 2.0810 | 43.45 | 2 | 168.1 | 11.2 |
| 2 3 −1 | 2.0790 | 43.50 | 2 | 177.2 | 12.5 |
| −3 2 1 | 2.0784 | 43.51 | 2 | 102.4 | 4.2 |
| 3 2 −2 | 2.0757 | 43.57 | 2 | 106.1 | 4.4 |
| 0 4 −2 | 2.0683 | 43.73 | 2 | 101.7 | 4.0 |
| 0 4 −1 | 2.0475 | 44.20 | 2 | 131.7 | 6.6 |
| −3 1 3 | 2.0223 | 44.78 | 2 | 89.0 | 2.9 |
| 1 −4 1 | 1.9956 | 45.41 | 2 | 123.1 | 5.5 |
| 1 4 −2 | 1.9938 | 45.46 | 2 | 128.5 | 5.9 |
| 0 0 4 | 1.9898 | 45.55 | 2 | 154.1 | 8.5 |
| 2 −3 2 | 1.9788 | 45.82 | 2 | 100.1 | 3.5 |
| 2 3 −4 | 1.9747 | 45.92 | 2 | 119.3 | 5.0 |
| 2 2 1 | 1.9594 | 46.30 | 2 | 91.9 | 2.9 |
| −2 2 3 | 1.9591 | 46.31 | 2 | 93.3 | 3.0 |
| 1 4 −3 | 1.9513 | 46.50 | 2 | 93.1 | 3.0 |
| −1 3 2 | 1.9321 | 46.99 | 2 | 125.7 | 5.3 |
| 1 3 1 | 1.9318 | 47.00 | 2 | 127.4 | 5.4 |
| 3 −2 1 | 1.9111 | 47.54 | 2 | 111.9 | 4.1 |
| 3 2 −4 | 1.9070 | 47.65 | 2 | 107.8 | 3.8 |
| 1 1 3 | 1.9064 | 47.67 | 2 | 99.1 | 3.2 |
| −1 1 4 | 1.9054 | 47.69 | 2 | 104.7 | 3.5 |
| 0 2 3 | 1.8602 | 48.92 | 2 | 120.4 | 4.4 |
| 2 −2 3 | 1.8474 | 49.29 | 2 | 103.8 | 3.2 |
| 2 2 −5 | 1.8440 | 49.38 | 2 | 108.9 | 3.5 |
| 1 −4 3 | 1.8119 | 50.32 | 2 | 104.3 | 3.1 |
| 1 4 −4 | 1.8099 | 50.38 | 2 | 104.2 | 3.1 |
| 4 0 −2 | 1.8075 | 50.45 | 2 | 267.9 | 20.3 |
| −3 3 1 | 1.7938 | 50.86 | 2 | 98.8 | 2.7 |
| 2 4 −3 | 1.7938 | 50.86 | 2 | 116.9 | 3.8 |
| 3 3 −2 | 1.7914 | 50.93 | 2 | 107.6 | 3.2 |
| −3 2 3 | 1.7804 | 51.27 | 2 | 147.5 | 5.9 |
| 3 2 0 | 1.7803 | 51.28 | 2 | 146.3 | 5.8 |
| 1 −3 4 | 1.7757 | 51.42 | 2 | 140.6 | 5.4 |
| 1 3 −5 | 1.7739 | 51.48 | 2 | 151.6 | 6.2 |
| 3 1 1 | 1.7668 | 51.69 | 2 | 133.8 | 4.8 |
| −3 1 4 | 1.7655 | 51.74 | 2 | 136.5 | 5.0 |
| 0 1 4 | 1.7626 | 51.83 | 2 | 120.6 | 3.9 |
| −1 4 1 | 1.7571 | 52.00 | 2 | 130.9 | 4.5 |
| 1 4 0 | 1.7564 | 52.03 | 2 | 131.5 | 4.6 |
| 2 −3 3 | 1.7495 | 52.24 | 2 | 135.1 | 4.8 |
| 3 −3 1 | 1.7488 | 52.27 | 2 | 144.1 | 5.4 |
| 2 3 −5 | 1.7462 | 52.35 | 2 | 142.0 | 5.3 |
| 3 3 −4 | 1.7450 | 52.39 | 2 | 165.8 | 7.1 |
| 2 0 3 | 1.7442 | 52.42 | 2 | 145.4 | 5.5 |
| 2 0 −5 | 1.7422 | 52.48 | 2 | 162.8 | 6.9 |
| 3 −1 2 | 1.7239 | 53.08 | 2 | 165.4 | 6.9 |
| 3 1 −5 | 1.7207 | 53.19 | 2 | 195.2 | 9.6 |
| −2 4 1 | 1.6877 | 54.31 | 2 | 113.3 | 3.1 |
| 2 4 −1 | 1.6862 | 54.37 | 2 | 122.2 | 3.6 |
| 0 3 −5 | 1.6813 | 54.54 | 2 | 123.7 | 3.6 |
| −4 2 1 | 1.6575 | 55.39 | 2 | 120.5 | 3.3 |
| 4 2 −3 | 1.6552 | 55.47 | 2 | 140.2 | 4.5 |
| 2 2 2 | 1.6544 | 55.50 | 2 | 154.0 | 5.4 |
| −2 2 4 | 1.6538 | 55.52 | 2 | 161.4 | 5.9 |
| 4 0 0 | 1.6466 | 55.78 | 2 | 131.4 | 3.9 |
| 4 0 −4 | 1.6449 | 55.85 | 2 | 150.6 | 5.1 |
| 1 2 3 | 1.6388 | 56.07 | 2 | 114.2 | 2.9 |
| −2 3 3 | 1.6386 | 56.08 | 2 | 114.7 | 2.9 |
| 2 3 1 | 1.6384 | 56.09 | 2 | 111.1 | 2.8 |
| −1 2 4 | 1.6384 | 56.09 | 2 | 115.9 | 3.0 |
| 0 5 −1 | 1.6219 | 56.71 | 2 | 203.0 | 9.0 |
| 0 4 −5 | 1.5639 | 59.02 | 2 | 127.3 | 3.2 |
| −4 2 3 | 1.5494 | 59.62 | 2 | 154.2 | 4.6 |
| 4 2 −1 | 1.5490 | 59.64 | 2 | 156.5 | 4.7 |
| 0 5 −4 | 1.5404 | 60.01 | 2 | 125.1 | 3.0 |
| 2 −1 4 | 1.5383 | 60.10 | 2 | 122.7 | 2.9 |
| 0 4 2 | 1.5036 | 61.63 | 2 | 169.5 | 5.2 |
| 4 −3 0 | 1.4994 | 61.83 | 2 | 133.6 | 3.2 |
| 4 3 −4 | 1.4966 | 61.96 | 2 | 140.5 | 3.5 |
| 2 −5 2 | 1.4875 | 62.38 | 2 | 143.3 | 3.6 |
| 2 5 −4 | 1.4853 | 62.48 | 2 | 149.6 | 3.9 |
| 5 1 −4 | 1.3976 | 66.89 | 2 | 136.6 | 2.8 |

### Limits

As a test, six supercells were drawn from the harmonic phonons' own distribution of displacements, with zero-point motion. This is the rms force that the harmonic constants miss in them, as a share of the whole, at the first of 100, 300 and 600 K where it passes 40%. A large share need not shift an element's mean frequency much.

| T (K) | All atoms of S20 | Cl | Mn | Fr |
| --- | --- | --- | --- | --- |
| 100 | 30% | 26% | 32% | 42% |
| 300 | 46% | 44% | 40% | 72% |

Texture, absorption, anomalous scattering and diffuse scattering are left out. The peaks' angles have no error bar, since PET-MAD's relaxed structure is too far from DFT's for their lines to be compared. No thermal expansion could be calculated for S20, so its cell is the static one, and a warm sample's lines would shift. For these phonons DFT's structure of S20 was relaxed afresh in PET-MAD, which changed it by −3.7% in volume and up to 0.78 Å in an atom's place. Only the thermal motion and expansion come from the result, which can differ from the search's structure too. In S20 46% of the rms force at 300 K isn't harmonic, so its values at that temperature and above are rough. For Fr in S20 42% of the rms force isn't harmonic at 100 K, so that element's motion is rough from there. No separate long-range electric term is added to the phonons, so the splitting of longitudinal from transverse optical modes is missing at Γ and rough near it. Fluorescence from Mn would raise the background at this wavelength (copper Kα₁). No neutron scattering length is tabulated for Fr in pymatgen, so there is no neutron pattern.

## Local structure and the atoms' vibrations of polymorph S20

The potential here is PET-MAD (pet-mad-s v1.6.0), an open one that learned r²SCAN and covers these elements. It has no spin–orbit coupling, and no bar covers that. Fr is given a mass of 223.02, and the heat and damage of radioactive decay are left out.

Total scattering and X-ray absorption fine structure see distances between atoms, blurred by vibration. Neighbours tend to move together, so the blur is less than their separate motions would give. For two atoms joined by the unit vector d, the mean square relative displacement is σ² = d·U₁·d + d·U₂·d − 2⟨(d·u₁)(d·u₂)⟩, where U is an atom's own mean square displacement and the last term is summed over all the phonons with their phases.

### Polymorph S20

The phonons are PET-MAD's, from a supercell of 180 atoms and a mesh of 12×10×10 wave vectors. Distances are those of its static structure, with no thermal expansion.

#### Near contacts

Each row is a set of contacts that symmetry makes equal, in the first shell of its two elements. Two elements are listed if their shortest distance is within 1.25 times the larger of their nearest-neighbour distances. A shell ends at the widest gap in their distances that begins within 1.35 times the shortest. σ² is in Å². The last column is the share of the two atoms' separate motion at 300 K that their moving together removes.

| Pair | Length (Å) | In the primitive cell | σ² at 20 K | σ² at 100 K | σ² at 200 K | σ² at 300 K | σ² at 450 K | σ² at 600 K | Correlation |
| --- | --- | --- | --- | --- | --- | --- | --- | --- | --- |
| Mn–Cl | 2.319 | 1 | 0.0027 | 0.0029 | 0.0036 | 0.0048 | 0.0067 | 0.0086 | 85% |
| Mn–Cl | 2.329 | 1 | 0.0028 | 0.0030 | 0.0039 | 0.0051 | 0.0072 | 0.0093 | 85% |
| Mn–Cl | 2.334 | 1 | 0.0028 | 0.0030 | 0.0039 | 0.0051 | 0.0072 | 0.0094 | 86% |
| Mn–Cl | 2.338 | 1 | 0.0028 | 0.0030 | 0.0039 | 0.0052 | 0.0073 | 0.0095 | 86% |
| Mn–Cl | 2.339 | 1 | 0.0028 | 0.0030 | 0.0039 | 0.0051 | 0.0072 | 0.0094 | 84% |
| Mn–Cl | 2.341 | 1 | 0.0029 | 0.0031 | 0.0040 | 0.0053 | 0.0074 | 0.0097 | 84% |
| Mn–Cl | 2.341 | 1 | 0.0029 | 0.0032 | 0.0042 | 0.0055 | 0.0078 | 0.0102 | 83% |
| Mn–Cl | 2.365 | 1 | 0.0031 | 0.0034 | 0.0045 | 0.0061 | 0.0086 | 0.0113 | 83% |
| Mn–Cl | 2.367 | 1 | 0.0029 | 0.0031 | 0.0042 | 0.0056 | 0.0079 | 0.0103 | 84% |
| Mn–Cl | 2.377 | 1 | 0.0032 | 0.0035 | 0.0047 | 0.0064 | 0.0091 | 0.0119 | 83% |
| Mn–Cl | 2.377 | 1 | 0.0034 | 0.0038 | 0.0054 | 0.0074 | 0.0106 | 0.0139 | 86% |
| Mn–Cl | 2.386 | 1 | 0.0034 | 0.0038 | 0.0054 | 0.0074 | 0.0106 | 0.0140 | 82% |
| Mn–Cl | 2.393 | 1 | 0.0036 | 0.0043 | 0.0063 | 0.0088 | 0.0127 | 0.0167 | 82% |
| Mn–Cl | 2.394 | 1 | 0.0030 | 0.0033 | 0.0044 | 0.0059 | 0.0084 | 0.0109 | 84% |
| Mn–Cl | 2.399 | 1 | 0.0036 | 0.0041 | 0.0060 | 0.0082 | 0.0118 | 0.0155 | 83% |
| Fr–Cl | 3.461 | 1 | 0.0048 | 0.0099 | 0.0180 | 0.0265 | 0.0393 | 0.0523 | 64% |
| Fr–Cl | 3.461 | 1 | 0.0044 | 0.0092 | 0.0167 | 0.0245 | 0.0364 | 0.0484 | 46% |
| Fr–Cl | 3.461 | 1 | 0.0051 | 0.0090 | 0.0161 | 0.0236 | 0.0351 | 0.0466 | 59% |
| Fr–Cl | 3.480 | 1 | 0.0041 | 0.0074 | 0.0131 | 0.0191 | 0.0283 | 0.0376 | 50% |
| Fr–Cl | 3.514 | 1 | 0.0044 | 0.0082 | 0.0147 | 0.0215 | 0.0320 | 0.0424 | 50% |
| Fr–Cl | 3.533 | 1 | 0.0055 | 0.0104 | 0.0189 | 0.0278 | 0.0413 | 0.0550 | 46% |
| Fr–Cl | 3.535 | 1 | 0.0054 | 0.0143 | 0.0270 | 0.0400 | 0.0596 | 0.0794 | 44% |
| Fr–Cl | 3.544 | 1 | 0.0053 | 0.0108 | 0.0198 | 0.0292 | 0.0434 | 0.0577 | 49% |
| Fr–Cl | 3.563 | 1 | 0.0055 | 0.0104 | 0.0190 | 0.0280 | 0.0416 | 0.0553 | 44% |
| Fr–Cl | 3.568 | 1 | 0.0055 | 0.0102 | 0.0185 | 0.0273 | 0.0406 | 0.0539 | 44% |
| Fr–Cl | 3.575 | 1 | 0.0060 | 0.0141 | 0.0263 | 0.0389 | 0.0580 | 0.0772 | 50% |
| Fr–Cl | 3.576 | 1 | 0.0058 | 0.0113 | 0.0207 | 0.0305 | 0.0454 | 0.0604 | 41% |
| Fr–Cl | 3.590 | 1 | 0.0054 | 0.0104 | 0.0190 | 0.0279 | 0.0415 | 0.0552 | 43% |
| Fr–Cl | 3.594 | 1 | 0.0060 | 0.0151 | 0.0284 | 0.0421 | 0.0628 | 0.0836 | 36% |
| Fr–Cl | 3.597 | 1 | 0.0074 | 0.0179 | 0.0340 | 0.0505 | 0.0753 | 0.1003 | 57% |
| Fr–Cl | 3.605 | 1 | 0.0051 | 0.0101 | 0.0185 | 0.0272 | 0.0404 | 0.0537 | 49% |
| Fr–Cl | 3.626 | 1 | 0.0058 | 0.0136 | 0.0254 | 0.0376 | 0.0561 | 0.0746 | 39% |
| Fr–Cl | 3.637 | 1 | 0.0058 | 0.0121 | 0.0225 | 0.0331 | 0.0494 | 0.0656 | 40% |
| Fr–Cl | 3.680 | 1 | 0.0055 | 0.0121 | 0.0225 | 0.0332 | 0.0495 | 0.0658 | 39% |
| Fr–Cl | 3.681 | 1 | 0.0074 | 0.0196 | 0.0374 | 0.0555 | 0.0829 | 0.1104 | 31% |
| Fr–Cl | 3.716 | 1 | 0.0060 | 0.0132 | 0.0245 | 0.0363 | 0.0540 | 0.0719 | 46% |
| Fr–Cl | 3.732 | 1 | 0.0069 | 0.0178 | 0.0338 | 0.0501 | 0.0748 | 0.0996 | 25% |
| Fr–Cl | 3.824 | 1 | 0.0050 | 0.0118 | 0.0219 | 0.0324 | 0.0482 | 0.0641 | 24% |
| Fr–Cl | 3.836 | 1 | 0.0120 | 0.0374 | 0.0728 | 0.1086 | 0.1626 | 0.2166 | 9% |
| Fr–Cl | 3.847 | 1 | 0.0074 | 0.0192 | 0.0366 | 0.0543 | 0.0811 | 0.1079 | 28% |
| Fr–Cl | 3.911 | 1 | 0.0053 | 0.0129 | 0.0241 | 0.0357 | 0.0532 | 0.0707 | 23% |
| Fr–Cl | 4.104 | 1 | 0.0178 | 0.0696 | 0.1373 | 0.2055 | 0.3078 | 0.4103 | −13% |
| Fr–Cl | 4.233 | 1 | 0.0129 | 0.0451 | 0.0883 | 0.1319 | 0.1974 | 0.2631 | −12% |
| Fr–Cl | 4.367 | 1 | 0.0252 | 0.1015 | 0.2010 | 0.3010 | 0.4511 | 0.6013 | −31% |
| Mn–Mn | 2.144 | 1 | 0.0022 | 0.0025 | 0.0033 | 0.0044 | 0.0062 | 0.0081 | 89% |
| Mn–Mn | 2.176 | 1 | 0.0021 | 0.0023 | 0.0029 | 0.0038 | 0.0053 | 0.0069 | 88% |
| Mn–Mn | 2.180 | 1 | 0.0020 | 0.0021 | 0.0027 | 0.0035 | 0.0049 | 0.0063 | 89% |
| Fr–Mn | 4.207 | 1 | 0.0032 | 0.0067 | 0.0124 | 0.0182 | 0.0270 | 0.0359 | 47% |
| Fr–Mn | 4.231 | 1 | 0.0033 | 0.0066 | 0.0120 | 0.0176 | 0.0262 | 0.0348 | 56% |
| Fr–Mn | 4.260 | 1 | 0.0038 | 0.0092 | 0.0172 | 0.0254 | 0.0379 | 0.0504 | 44% |
| Fr–Mn | 4.261 | 1 | 0.0036 | 0.0081 | 0.0149 | 0.0221 | 0.0328 | 0.0437 | 47% |
| Fr–Mn | 4.276 | 1 | 0.0034 | 0.0072 | 0.0132 | 0.0194 | 0.0288 | 0.0383 | 49% |
| Fr–Mn | 4.335 | 1 | 0.0034 | 0.0076 | 0.0142 | 0.0209 | 0.0311 | 0.0413 | 45% |
| Fr–Mn | 4.682 | 1 | 0.0098 | 0.0387 | 0.0763 | 0.1140 | 0.1708 | 0.2276 | 9% |
| Fr–Mn | 4.795 | 1 | 0.0051 | 0.0153 | 0.0295 | 0.0439 | 0.0656 | 0.0874 | 25% |
| Fr–Mn | 4.854 | 1 | 0.0047 | 0.0141 | 0.0270 | 0.0401 | 0.0599 | 0.0797 | 32% |
| Fr–Mn | 4.985 | 1 | 0.0038 | 0.0091 | 0.0170 | 0.0251 | 0.0374 | 0.0497 | 41% |
| Fr–Mn | 5.041 | 1 | 0.0102 | 0.0405 | 0.0798 | 0.1194 | 0.1788 | 0.2383 | 3% |

Where a shell is narrow, a measurement sees its thermal σ² and the static variance of its lengths added together. By kind, and split at any gap of over 0.2 Å, these are:

| Pair | Contacts in the primitive cell | Mean length (Å) | Static variance (Å²) | Thermal σ² at 20 K (Å²) | At 300 K | Range of lengths (Å) | Range of σ² at 300 K |
| --- | --- | --- | --- | --- | --- | --- | --- |
| Mn–Cl | 15 | 2.360 | 0.0007 | 0.0031 | 0.0061 | 2.319 to 2.399 | 0.0048 to 0.0088 |
| Fr–Cl | 29 | 3.685 | 0.0497 | 0.0072 | 0.0552 | 3.461 to 4.367 | 0.0191 to 0.3010 |
| Mn–Mn | 3 | 2.167 | 0.0003 | 0.0021 | 0.0039 | 2.144 to 2.180 | 0.0035 to 0.0044 |
| Fr–Mn from 4.21 Å | 6 | 4.262 | 0.0016 | 0.0034 | 0.0206 | 4.207 to 4.335 | 0.0176 to 0.0254 |
| Fr–Mn from 4.68 Å | 5 | 4.871 | 0.0167 | 0.0067 | 0.0685 | 4.682 to 5.041 | 0.0251 to 0.1194 |

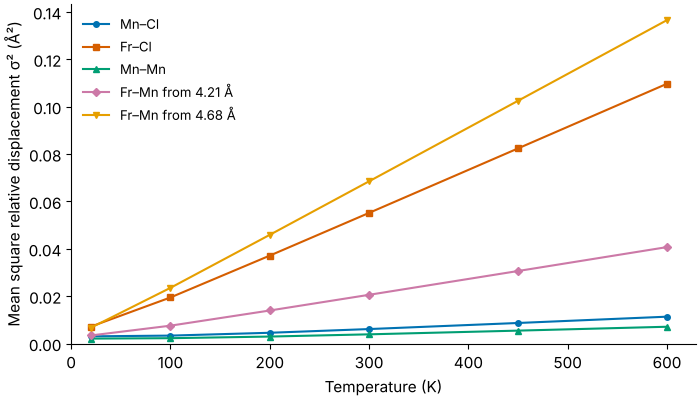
The mean σ² of each kind of near contact in S20. A stiff bond has a small value that rises slowly.

#### Pair distribution

Every pair within 13.5 Å adds a Gaussian of variance σ² at its distance. With ρᵢⱼ(r) the pairs of two elements per Å and per atom, each counted from both of its atoms, ρ the atoms per Å³ and w an element's weight, G(r) = Σ wᵢ·wⱼ·ρᵢⱼ(r)/(⟨w⟩²·r) − 4πr·ρ. Here ρ = 1/30.704. For X-rays w is taken as the atomic number. At 300 K, in 1/Å²:

| r (Å) | X-rays |
| --- | --- |
| 1.20 | −0.49 |
| 1.30 | −0.53 |
| 1.40 | −0.57 |
| 1.50 | −0.61 |
| 1.60 | −0.65 |
| 1.70 | −0.70 |
| 1.80 | −0.74 |
| 1.90 | −0.78 |
| 2.00 | −0.79 |
| 2.10 | −0.46 |
| 2.20 | −0.06 |
| 2.30 | 0.48 |
| 2.40 | 0.41 |
| 2.50 | −0.66 |
| 2.60 | −1.03 |
| 2.70 | −1.10 |
| 2.80 | −1.14 |
| 2.90 | −1.18 |
| 3.00 | −1.18 |
| 3.10 | −1.05 |
| 3.20 | −0.68 |
| 3.30 | 0.01 |
| 3.40 | 0.97 |
| 3.50 | 1.79 |
| 3.60 | 1.88 |
| 3.70 | 1.08 |
| 3.80 | 0.19 |
| 3.90 | −0.41 |
| 4.00 | −0.67 |
| 4.10 | −0.59 |
| 4.20 | −0.34 |
| 4.30 | −0.23 |
| 4.40 | −0.51 |
| 4.50 | −0.90 |
| 4.60 | −0.87 |
| 4.70 | −0.56 |
| 4.80 | −0.27 |
| 4.90 | −0.02 |
| 5.00 | 0.11 |
| 5.10 | 0.11 |
| 5.20 | 0.09 |
| 5.30 | 0.16 |
| 5.40 | 0.45 |
| 5.50 | 0.92 |
| 5.60 | 1.38 |
| 5.70 | 1.63 |
| 5.80 | 1.69 |
| 5.90 | 1.58 |
| 6.00 | 1.33 |
| 6.10 | 0.97 |
| 6.20 | 0.53 |
| 6.30 | 0.05 |
| 6.40 | −0.38 |
| 6.50 | −0.68 |
| 6.60 | −0.77 |
| 6.70 | −0.68 |
| 6.80 | −0.46 |
| 6.90 | −0.18 |
| 7.00 | 0.04 |
| 7.10 | 0.07 |
| 7.20 | −0.14 |
| 7.30 | −0.49 |
| 7.40 | −0.81 |
| 7.50 | −1.01 |
| 7.60 | −1.09 |
| 7.70 | −1.10 |
| 7.80 | −1.08 |
| 7.90 | −1.08 |
| 8.00 | −1.09 |

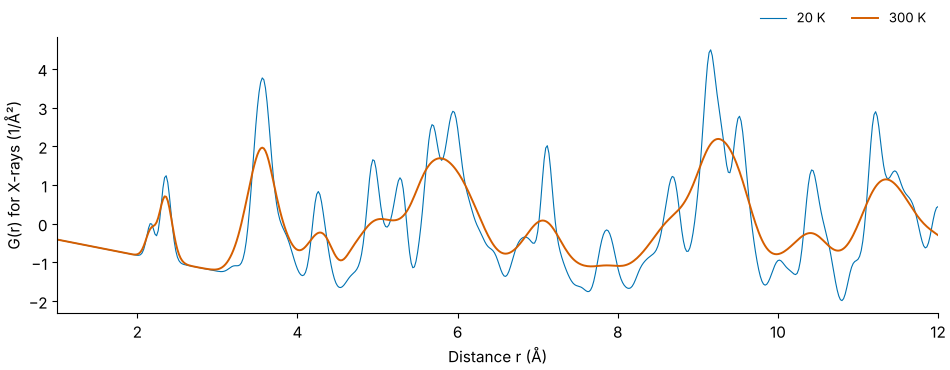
The reduced pair distribution function of S20 at 20 and 300 K, weighted for X-rays. The peaks' widths come from harmonic vibration alone, with no instrument's blur.

#### Kinetic energies and isotopes

An atom's kinetic energy K is half of its share of every mode's energy, and its mean force constant is its mass times its mean square angular frequency. K exceeds the classical 3kT/2 by an amount that, when hot, goes as the force constant over the mass, so among one element's sites the stiffest draws the heavy isotopes most. Modes too soft to count elsewhere are given their classical energy here. For a nominal isotope one unit heavier than the element's mean mass m, whether or not it has one, ln β = (K/kT − 3/2)/(m + 1), to first order in the mass. For the first site below at 300 K that is (41.673/25.852 − 1.5)/(35.45 + 1) = 3.07×10⁻³. Between two phases at equilibrium the difference of their 1000 ln β is the vibrational part of the fractionation, per thousand. In the heaviest elements the nucleus's size matters more.

| Element | Atoms | Nearest neighbour (Å) | K at 20 K (meV) | K at 300 K | K at 600 K | Force constant (N/m) | 1000 ln β at 300 K | At 600 K |
| --- | --- | --- | --- | --- | --- | --- | --- | --- |
| Cl | 1 | 2.339 | 17.248 | 41.673 | 79.027 | 83 | 3.07 | 0.78 |
| Cl | 1 | 2.329 | 16.242 | 41.413 | 78.895 | 76 | 2.80 | 0.71 |
| Cl | 1 | 2.394 | 13.717 | 40.678 | 78.518 | 54 | 2.02 | 0.51 |
| Cl | 1 | 2.319 | 16.749 | 41.574 | 78.978 | 80 | 2.97 | 0.75 |
| Cl | 1 | 2.367 | 11.691 | 40.356 | 78.356 | 45 | 1.67 | 0.42 |
| Cl | 1 | 2.341 | 17.280 | 41.680 | 79.031 | 83 | 3.08 | 0.78 |
| Cl | 1 | 2.334 | 15.572 | 41.277 | 78.826 | 72 | 2.65 | 0.67 |
| Cl | 1 | 2.341 | 14.501 | 40.845 | 78.603 | 59 | 2.19 | 0.56 |
| Cl | 1 | 2.338 | 15.285 | 41.195 | 78.784 | 69 | 2.56 | 0.65 |
| Mn | 1 | 2.176 | 22.515 | 43.722 | 80.095 | 223 | 3.42 | 0.88 |
| Mn | 1 | 2.144 | 21.646 | 43.374 | 79.913 | 207 | 3.18 | 0.81 |
| Mn | 1 | 2.144 | 21.125 | 43.166 | 79.804 | 197 | 3.03 | 0.78 |
| Fr | 1 | 3.461 | 4.319 | 38.922 | 77.628 | 25 | 0.02 | 0.01 |
| Fr | 1 | 3.461 | 4.812 | 38.974 | 77.654 | 35 | 0.03 | 0.01 |
| Fr | 1 | 3.461 | 3.921 | 38.890 | 77.612 | 20 | 0.02 | 0.00 |

### Limits

As a test, six supercells were drawn from the harmonic phonons' own distribution of displacements, with zero-point motion. This is the rms force that the harmonic constants miss in them, as a share of the whole, at the first of 100, 300 and 600 K where it passes 40%. A large share need not shift an element's mean frequency much.

| T (K) | All atoms of S20 | Cl | Mn | Fr |
| --- | --- | --- | --- | --- |
| 100 | 30% | 26% | 32% | 42% |
| 300 | 46% | 44% | 40% | 72% |

The motion is harmonic, so the peaks are symmetric. These values have no error bar of their own. For these phonons DFT's structure of S20 was relaxed afresh in PET-MAD, which changed it by −3.7% in volume and up to 0.78 Å in an atom's place. The phonons are those of the result, which can differ from the search's structure too. The potential has no spins, so magnetic order, its heat capacity and its coupling to the lattice are left out. In S20 46% of the rms force at 300 K isn't harmonic, so its values at that temperature and above are rough. For Fr in S20 42% of the rms force isn't harmonic at 100 K, so that element's motion is rough from there. No separate long-range electric term is added to the phonons, so the splitting of longitudinal from transverse optical modes is missing at Γ and rough near it. No neutron scattering length is tabulated for Fr in pymatgen, so no G(r) is given for neutrons.
